# Simulated properties of Yb4Pb3Se3N12, polymorph S21

The nominal charges in Yb4Pb3Se3N12 are Yb +3, Pb +4, Se +4 and N -3. A structure search gave the polymorphs and their orderings their names. “The learned potential” is the interatomic potential of that search. Our DFT code, like VASP, is a plane-wave DFT code. r²SCAN+EpsX is a hybrid whose share of exact exchange is set by the crystal's calculated ε∞. These logs supplement a report on the compound, whose other calculations supply the inputs that aren't derived here.

S21, an ordered state, as partly relaxed in r²SCAN+rVV10 with no U, in fractional coordinates:
P1; a 6.111, b 6.113, c 26.493, α 93.2, β 96.4, γ 101.0
Yb 0.309 0.879 0.901
Yb 0.170 0.703 0.096
Yb 0.785 0.865 0.858
Yb 0.196 0.219 0.144
Yb 0.809 0.379 0.902
Yb 0.670 0.204 0.097
Yb 0.285 0.363 0.857
Yb 0.696 0.720 0.143
Pb 0.611 0.662 0.997
Pb 0.485 0.081 0.765
Pb 0.996 0.506 0.234
Pb 0.112 0.162 0.998
Pb 0.984 0.581 0.765
Pb 0.493 0.999 0.233
Se 0.480 0.592 0.772
Se 0.513 0.481 0.231
Se 0.608 0.157 0.988
Se 0.996 0.078 0.772
Se 0.974 0.021 0.232
Se 0.104 0.662 0.987
N 0.973 0.693 0.445
N 0.512 0.807 0.524
N 0.421 0.455 0.101
N 0.560 0.630 0.905
N 0.143 0.812 0.651
N 0.353 0.759 0.352
N 0.441 0.683 0.383
N 0.043 0.785 0.614
N 0.946 0.473 0.141
N 0.536 0.115 0.854
N 0.524 0.783 0.564
N 0.989 0.818 0.477
N 0.403 0.211 0.441
N 0.065 0.338 0.532
N 0.924 0.956 0.100
N 0.061 0.130 0.905
N 0.643 0.362 0.646
N 0.895 0.287 0.354
N 0.857 0.160 0.382
N 0.486 0.287 0.622
N 0.442 0.967 0.141
N 0.031 0.612 0.855
N 0.961 0.258 0.559
N 0.519 0.295 0.474
Yb has 4 N at 2.24–2.37 Å; Pb has 1 N at 2.34–2.43 Å; N–N contacts of 1.10 Å.
By those neighbours, the Yb polyhedra share corners and edges with one another and form sheets; no two Pb share an anion; no two Se share an anion. All the bonds between cations and anions together form isolated groups and sheets.

A calculation below may use another cell or other axes, or relax the structure again.

## Magnetism of Yb4Pb3Se3N12, polymorph S21

These runs look for the magnetic ground state. They fix a Hubbard U, try several fillings of the open shells, and go on to compare spin orders where there are any to compare.

Starting structure, polymorph S21, from a relaxation in r²SCAN+rVV10 that didn't meet its tolerances
atoms  volume (Å³ an atom)
44     21.877

Our DFT code, linear response in r²SCAN+U, polymorph S21, in a first state, with U in = Yb 4.0 eV, cell repeated 2×1×1
Crystal: 88 atoms, lattice volume = 1925.183 Å³
The response gave no U.

Mean energy of the shell's filled levels (eV), polymorph S21, and the U at which r²SCAN+U meets HSE06: U in + (HSE06 − at U in) / (at U in + 1 − at U in)
element  measured from                      HSE06  at U in  at U in + 1  U (eV)
Yb       the mean of the filled N p levels  0.155  0.207    -0.454       4.08

Our DFT code, linear response in r²SCAN+U, polymorph S21, in the lowest state of the search below, with U in = Yb 4.08 eV, cell repeated 2×1×1
Crystal: 88 atoms, lattice volume = 1925.183 Å³
The response gave no U.

Mean energy of the shell's filled levels (eV), polymorph S21, and the U at which r²SCAN+U meets HSE06: U in + (HSE06 − at U in) / (at U in + 1 − at U in)
element  measured from                      HSE06  at U in  at U in + 1  U (eV)
Yb       the mean of the filled N p levels  0.156  0.194    -0.504       4.13

U by element, polymorph S21. The U used comes from the state before the last search, as the mean over that element's sites, and the last column is how far it moves when recalculated in that search's lowest state
element  U used (eV)  from              change (eV)
Yb       4.08         matched to HSE06  0.05

Occupation-matrix control in r²SCAN+U, polymorph S21, Yb with 13 electrons: 11 of 11 starts converged (its two orbital bases give 11 distinct high-spin fillings), and the lowest 10 are listed. Heights are counted from the state that the search began with, which lies below them all.

start                                                                                     above lowest (eV an ion)  gap (eV)  moments (μB)
↑ x3 y3 z3 x(y2-z2) y(z2-x2) z(x2-y2) xyz, ↓ y3 z3 x(y2-z2) y(z2-x2) z(x2-y2) xyz         0.0005                    0.14      Yb |m| 0.96 to 0.97
↑ z3 xz2 yz2 z(x2-y2) xyz x(x2-3y2) y(3x2-y2), ↓ z3 xz2 yz2 z(x2-y2) xyz x(x2-3y2)        0.0007                    0.14      Yb |m| 0.96 to 0.97
↑ x3 y3 z3 x(y2-z2) y(z2-x2) z(x2-y2) xyz, ↓ x3 z3 x(y2-z2) y(z2-x2) z(x2-y2) xyz         0.0008                    0.14      Yb |m| 0.96 to 0.97
↑ z3 xz2 yz2 z(x2-y2) xyz x(x2-3y2) y(3x2-y2), ↓ z3 xz2 yz2 z(x2-y2) xyz y(3x2-y2)        0.0012                    0.14      Yb |m| 0.96 to 0.97
↑ z3 xz2 yz2 z(x2-y2) xyz x(x2-3y2) y(3x2-y2), ↓ z3 xz2 z(x2-y2) xyz x(x2-3y2) y(3x2-y2)  0.0627                    0.09      Yb |m| 0.95 to 0.99
↑ z3 xz2 yz2 z(x2-y2) xyz x(x2-3y2) y(3x2-y2), ↓ z3 yz2 z(x2-y2) xyz x(x2-3y2) y(3x2-y2)  0.0629                    0.10      Yb |m| 0.96 to 0.99
↑ x3 y3 z3 x(y2-z2) y(z2-x2) z(x2-y2) xyz, ↓ x3 y3 z3 x(y2-z2) z(x2-y2) xyz               0.0632                    0.09      Yb |m| 0.96 to 0.99
↑ x3 y3 z3 x(y2-z2) y(z2-x2) z(x2-y2) xyz, ↓ x3 y3 z3 y(z2-x2) z(x2-y2) xyz               0.0635                    0.09      Yb |m| 0.96 to 0.99
↑ x3 y3 z3 x(y2-z2) y(z2-x2) z(x2-y2) xyz, ↓ x3 y3 x(y2-z2) y(z2-x2) z(x2-y2) xyz         0.0723                    0.10      Yb |m| 0.94 to 0.97
↑ x3 y3 z3 x(y2-z2) y(z2-x2) z(x2-y2) xyz, ↓ x3 y3 z3 x(y2-z2) y(z2-x2) xyz               0.0944                    0.06      Yb |m| 0.95 to 1.00

The routes to the ground state at that U, polymorph S21. Each is named for its start, which the run is free to leave. The fillings tried have the nominal charge's count of electrons, or one within an electron of it. Where none of them beat the state that the search began with, an element's lowest filling is that state's
route                          E (eV)         gap (eV)  moments (μB)
lowest of all                  -224099.41477  0.174     Yb +0.96,-0.96,-0.96,+0.96,+0.96,-0.95,-0.96,+0.96
each element's lowest filling  -224099.39359  0.144     Yb +0.96,+0.96,+0.97,+0.97,+0.97,+0.96,+0.97,+0.97
Our code's search              -224099.41477  0.174     Yb +0.96,-0.96,-0.96,+0.96,+0.96,-0.95,-0.96,+0.96
U-ramping                      not converged            none

Unlike fillings after relaxation of the cell and atoms in r²SCAN+U+D4, polymorph S21. The spin orders are calculated on filling 1
state      atoms  volume (Å³ an atom)  space group  E (eV)         gap (eV)  moments (μB)
filling 1  44     22.019               P1           -224105.42583  0.585     Yb +0.97,+0.97,+0.97,+0.97,+0.97,+0.97,+0.97,+0.97
filling 2  44     22.018               P1           -224105.42489  0.583     Yb +0.97,+0.97,+0.97,+0.97,+0.97,+0.97,+0.97,+0.97

The primitive cell to which the supercells and wavevectors below refer, and its spins, polymorph S21
a =   6.0799  -0.0119  -0.0140  (Å; length 6.080)
b =  -1.1708   5.9662  -0.0078  (Å; length 6.080)
c =  -2.9783  -2.1251  26.7296  (Å; length 26.979)
element  fractional position   moment (μB)
Yb       0.3146 0.8856 0.9036  +0.97
Yb       0.1744 0.7058 0.0961  +0.97
Yb       0.7895 0.8695 0.8597  +0.97
Yb       0.1999 0.2222 0.1413  +0.97
Yb       0.8154 0.3853 0.9036  +0.97
Yb       0.6744 0.2063 0.0966  +0.97
Yb       0.2904 0.3695 0.8597  +0.97
Yb       0.7006 0.7225 0.1414  +0.97

Collinear spin orders in r²SCAN+U, polymorph S21, with the occupation matrices held (which in tests changed such energies by up to about a third): the lowest 14 of 32, each against parallel spins in its own supercell (rows of the matrix on the primitive cell)
supercell    spins             above parallel (meV a primitive cell)  gap (eV)
110/020/001  udddduddduuuuduu  -14.007                                0.17
110/020/001  duduudduuduuduud  -13.440                                0.17
100/010/001  udduuddu          -13.117                                0.74
100/010/001  uudduudd          -13.049                                0.74
110/020/001  uudddduddduuuudu  -13.038                                0.17
101/010/002  duudduududduuddu  -12.847                                0.64
110/020/001  dduduuuduudddddd  -12.601                                0.17
100/010/001  uuuudddd          -12.597                                0.82
100/010/001  uuudduud          -12.379                                0.77
100/011/002  uududduddduduudu  -12.139                                0.64
110/020/001  udduudduduudduud  -11.515                                0.18
110/020/001  dduudduuuudduudd  -11.461                                0.18
100/011/002  udddduuddduuuddu  -11.377                                0.64
100/010/001  uuuduudd          -11.369                                0.74

The order that is called the lowest from here on, polymorph S21
udddduddduuuuduu in 110/020/001

Heisenberg fit, E = −Σ J s·s′ over pairs of unit spins within 13.5 Å, polymorph S21: 32 orders, rms energy 10.685 meV, rms miss of an order that is left out 0.942 meV
pair   distance (Å)  pairs a cell  J (meV)         error (meV)
Yb–Yb  3.26–3.27     16            -0.393          0.026
Yb–Yb  3.85–3.86     8             -0.022          0.041
Yb–Yb  4.69–4.70     8             -0.270          0.041
Yb–Yb  5.49–5.51     4             -0.032          0.050
Yb–Yb  6.08–6.08     16            -0.066          0.016
Yb–Yb  6.35–6.36     16            -0.026          0.023
Yb–Yb  6.74–6.77     8             not determined
Yb–Yb  7.23–7.41     24            not determined
Yb–Yb  7.72–7.80     32            not determined
Yb–Yb  9.03–9.20     48            not determined
Yb–Yb  9.40–9.50     20            not determined
Yb–Yb  10.00–10.16   32            not determined
Yb–Yb  10.22–10.27   32            not determined
Yb–Yb  10.59–10.60   8             not determined
Yb–Yb  10.88–10.94   12            not determined
Yb–Yb  11.57–11.58   8             not determined
Yb–Yb  11.90–12.01   40            not determined
Yb–Yb  12.16–12.24   52            not determined
Yb–Yb  12.49–12.49   16            not determined
Yb–Yb  13.10–13.15   24            not determined
Yb–Yb  13.34–13.41   32            not determined

Our DFT code, HSE06, polymorph S21, the lowest order, run in supercell 110/020/001
Crystal: 88 atoms, lattice volume = 1937.666 Å³
Magnetization: 0.0000 μB (492.0000 up, 492.0000 down)
Absolute magnetization: 16.3191 μB (∫|ρ↑−ρ↓|, with the PAW one-centre terms)
E sigma→0 (E₀):  -447743.013748 eV

Our DFT code, HSE06, polymorph S21, a rival (duduudduuduuduud in 110/020/001), run in supercell 110/020/001
Crystal: 88 atoms, lattice volume = 1937.666 Å³
Magnetization: 2.0000 μB (493.0000 up, 491.0000 down)
Absolute magnetization: 16.3237 μB (∫|ρ↑−ρ↓|, with the PAW one-centre terms)
E sigma→0 (E₀):  -447743.012885 eV

That rival above the lowest order, polymorph S21. It is the closest among the orders that fit one supercell with the lowest, kept their moments before the hybrid and differ from it in the fitted pairs' alignments. The hybrid's difference is rounded to a hundredth of a meV
functional  meV a primitive cell
r²SCAN+U    0.567
HSE06       0.430

Classical Monte Carlo on the fitted couplings, without anisotropy, polymorph S21. Those that aren't determined keep the damped fit's own values. The order parameter m is the root of the spins' share in their strongest wavevector, and the other columns are the largest cell's. χ is from the net moment's mean square with nothing subtracted, so in a cell with a net moment it grows with the cell
T (K)  m, 576 spins  m, 1024 spins  m, 2304 spins  C (k_B a spin)  χ (μB/T a spin)  net moment / saturation  wavevector
0.364  0.808         0.851          0.728          1.12            0.0149           0.003                    0.333 0.667 0.5
0.483  0.777         0.766          0.705          1.16            0.0132           0.003                    0.333 0.667 0.5
0.641  0.731         0.695          0.754          1.25            0.0142           0.004                    0.333 0.667 0
0.851  0.747         0.652          0.643          1.03            0.0136           0.005                    0.333 0.667 0
1.13   0.709         0.611          0.654          1.17            0.014            0.005                    0.333 0.667 0
1.5    0.630         0.473          0.573          1.53            0.0163           0.007                    0.333 0.667 0
1.99   0.483         0.277          0.349          2.10            0.0152           0.007                    0.333 0.667 0
2.46   0.319         0.225          0.169          0.93            0.0149           0.008                    0.333 0.667 0
3.27   0.239         0.182          0.129          0.64            0.0135           0.009                    0.333 0.667 0
4.33   0.216         0.167          0.116          0.43            0.0126           0.010                    0.333 0.667 0.5

Peaks in that Monte Carlo, polymorph S21
spins  peak of m's variance (K)  maximum of smoothed C (K)  its height (k_B a spin)
576    0.52                      1.99                       1.85
1024   0.6                       1.5                        1.69
2304   1.15                      1.85                       1.94
peak of m's variance for 8 sets of couplings drawn from the fit's errors, each cooled through half as many temperatures, 576 spins (K): 0.26, 0.96, 0.26, 0.6, 0.73, 0.29, 0.3, 0.42
their standard deviation (K): 0.26
m at the lowest temperature (0.207 K), from the smallest cell to the largest: 0.805, 0.723, 0.726
the largest cell's strongest wavevector at the 25 temperatures below the peak: 0.333 0.667 0 at 18; 0.333 0.667 0.5 at 7
its highest m there: 0.877
changes of that wavevector where m > 0.7: 0.21–0.22 K, [0.333, 0.667, 0.5] to [0.333, 0.667, 0.0]; 0.29–0.32 K, [0.333, 0.667, 0.0] to [0.333, 0.667, 0.5]; 0.36–0.39 K, [0.333, 0.667, 0.5] to [0.333, 0.667, 0.0]; 0.45–0.48 K, [0.333, 0.667, 0.0] to [0.333, 0.667, 0.5]; 0.48–0.52 K, [0.333, 0.667, 0.5] to [0.333, 0.667, 0.0]

The lowest order after its own relaxation in r²SCAN+U+D4, polymorph S21. A supercell has its own k-mesh, so this energy doesn't compare with the primitive cell's
state         atoms  volume (Å³ an atom)  space group  E (eV)         gap (eV)  moments (μB)
lowest order  88     22.082               P1           -448209.96079  0.76      Yb |m| 0.96 to 0.97



Our DFT code, the run with spin–orbit coupling, polymorph S21. Fully relativistic potentials give this energy a zero of its own.
r²SCAN+U gives a shell that isn't half full too little orbital moment, in an f shell by several times, so its orbital and total moments here are unreliable
Magnetization: |M| = 0.0000 μB,  M = (-0.0000, +0.0000, -0.0000) μB
E sigma→0 (E₀):  -447379.439078 eV
--- Hubbard shell moments (per corrected site; Tr N in electrons; μ in μ_B) ---
  shell 0 (Yb): Tr N=13.0134  μ_S=(+0.8651, -0.0001, +0.0001)  μ_L=(+0.5771, +0.0201, -0.0106)  μ=(+1.4422, +0.0201, -0.0105)
  shell 1 (Yb): Tr N=13.0111  μ_S=(-0.8646, -0.0008, +0.0002)  μ_L=(-0.5668, -0.0418, +0.0085)  μ=(-1.4315, -0.0425, +0.0086)
  shell 2 (Yb): Tr N=13.0100  μ_S=(-0.8695, +0.0003, -0.0005)  μ_L=(-0.5924, -0.0049, +0.0094)  μ=(-1.4619, -0.0046, +0.0089)
  shell 3 (Yb): Tr N=13.0095  μ_S=(-0.8699, +0.0010, +0.0002)  μ_L=(-0.6011, -0.0023, -0.0028)  μ=(-1.4710, -0.0013, -0.0026)
  shell 4 (Yb): Tr N=13.0102  μ_S=(-0.8683, -0.0002, -0.0002)  μ_L=(-0.5818, -0.0164, +0.0107)  μ=(-1.4501, -0.0166, +0.0105)
  (the other shells' lines are left out)

Our DFT code, high-frequency dielectric tensor by linear response in HSE06, polymorph S21, and the hybrid's share of exact exchange
  6.138   -0.223    0.008
 -0.224    6.059   -0.008
  0.008   -0.007    2.951
3 / trace = 3 / 15.148 = 0.198
Our DFT code warned that the k-mesh looks too coarse for this response.

On the structure relaxed in r2SCAN+EpsX+D4, polymorph S21 (88 atoms, P1, 21.988 Å³ an atom). The gaps are between the points of a coarse k-mesh, and so are upper limits
method and order                E (eV)         gap (eV)  net moment (μB)  moments (μB)
r2SCAN+EpsX+D4, lowest order    -448112.57665  1.661     0.0              Yb |m| 0.98 to 0.99
r2SCAN+EpsX+D4, parallel spins  -448112.56712  1.649     16.0             Yb |m| 0.98 to 0.99
HSE06+D4, lowest order          -447761.61209  1.142     0.0              Yb |m| 0.98 to 0.98

The lowest order's own cell after that relaxation, and its moments over 0.3 μB, polymorph S21
a =   4.9002   5.9430  -0.0243  (Å; length 7.703)
b =  -7.2918   6.0115  -0.0213  (Å; length 9.450)
c =  -2.9235  -2.1732  26.5903  (Å; length 26.839)
element  fractional position   moment (μB)
Yb       0.5987 0.2779 0.9025  +0.98
Yb       0.4398 0.2615 0.0957  -0.98
Yb       0.8293 0.0318 0.8608  -0.98
Yb       0.2109 0.0075 0.1409  -0.98
Yb       0.5998 0.7775 0.9043  -0.98
Yb       0.4405 0.7614 0.0975  +0.98
Yb       0.3294 0.0313 0.8608  -0.98
Yb       0.7112 0.0072 0.1409  -0.98
Yb       0.0987 0.7779 0.9025  -0.98
Yb       0.9398 0.7615 0.0957  +0.98
Yb       0.3293 0.5318 0.8608  +0.98
Yb       0.7109 0.5075 0.1409  +0.98
Yb       0.0998 0.2776 0.9043  +0.98
Yb       0.9406 0.2614 0.0975  -0.98
Yb       0.8294 0.5313 0.8608  +0.98
Yb       0.2112 0.5072 0.1410  +0.98

### Limits

An order is the lowest only among the collinear ones that were tried, and on the one state of the open shells that they started from. Any temperature is for classical spins with fitted couplings. For an open f shell that isn't half filled, those leave out the shell's large anisotropy, and the temperature is no prediction.

## Powder patterns and thermal motion of polymorph S21

DFT here is VASP in r²SCAN+rVV10.

The phonons here are calculated in the learned interatomic potential that was used for the structure search.

A powder pattern is how a laboratory would recognise the phase. The lines' places follow from the cell by Bragg's law, λ = 2d sin θ, and their strengths from the structure factor F = Σ f·exp(−2π² g·U·g)·exp(2πi g·r), summed over the atoms. Here g is the reciprocal vector of length 1/d, r an atom's place, U its tensor of mean square displacements, and f its scattering strength. For X-rays f starts at the atomic number and falls with sin θ/λ, and for neutrons it's a fixed length, which doesn't grow with the atomic number. Both come from standard tables for neutral, natural atoms. The wavelength is set to λ = 1.5406 Å (copper Kα₁) throughout.

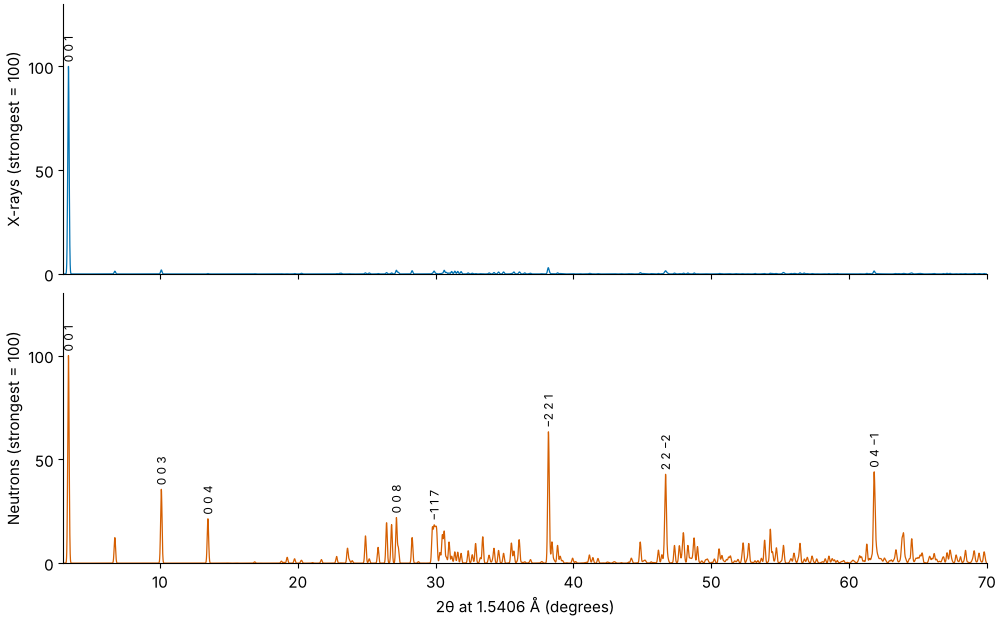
The calculated powder pattern of S21, for X-rays (top) and neutrons (bottom). Lines are given a full width of 0.12°, and some strong peaks are labelled, in the conventional cell of S21, by the reflection that adds the most at their top.

### Polymorph S21

DFT's static cell, in P1, has a = 6.111, b = 6.113 and c = 26.493 Å, with α = 93.2°, β = 96.4° and γ = 101.0°. No thermal expansion could be calculated for it, so that cell is used, and a warm sample's lines would shift.

Its harmonic phonons in the learned potential aren't all real as interpolated, so no thermal factors are applied, and the lines at high angles are too strong.

#### The strongest X-ray line, worked through

For 0 0 1, d = 26.2463 Å, so 2θ = 3.36° and sin θ/λ = 0.0191 per Å. Each element's sum is over its atoms in the calculated cell of 44, and holds their phases.

| Element | f (electrons) | Sum, real part | Imaginary part |
| --- | --- | --- | --- |
| N | 6.96 | −7.270 | −0.088 |
| Se | 33.88 | 2.494 | −0.151 |
| Yb | 69.78 | 5.761 | −0.010 |
| Pb | 81.77 | 2.396 | −0.034 |

Adding f times each sum gives |F| = 631.9 electrons. The line's strength is |F|² times the number of equivalent reflections, 2, times the Lorentz and polarisation factor (1 + cos²2θ)/(sin²θ·cos θ) = 2318.9. Neutrons have the same form without the factor 1 + cos²2θ.

#### Lines

From 2θ = 3.1° to 70°, 195 distinct reflections reach 1% of the strongest for X-rays or for neutrons. These are the 150 strongest. Reflections that overlap are listed apart.

| h k l | d (Å) | 2θ (°) | Equivalents | X-ray F (electrons) | X-ray strength (strongest = 100) | Neutron F (fm) | Neutron strength (strongest = 100) |
| --- | --- | --- | --- | --- | --- | --- | --- |
| 0 0 1 | 26.2463 | 3.36 | 2 | 631.9 | 100.0 | 46.0 | 100.0 |
| 0 0 2 | 13.1231 | 6.73 | 2 | 145.7 | 1.3 | 32.3 | 12.3 |
| 0 0 3 | 8.7488 | 10.10 | 2 | 264.3 | 1.9 | 82.3 | 35.6 |
| 0 0 4 | 6.5616 | 13.48 | 2 | 111.5 | 0.2 | 84.9 | 21.4 |
| 1 −1 1 | 4.6104 | 19.24 | 2 | 91.9 | 0.1 | 43.5 | 2.8 |
| −1 1 2 | 4.4866 | 19.77 | 2 | 165.6 | 0.2 | 38.8 | 2.1 |
| 1 −1 3 | 4.0891 | 21.72 | 2 | 71.1 | 0.0 | 38.5 | 1.7 |
| −1 1 4 | 3.8939 | 22.82 | 2 | 150.9 | 0.1 | 55.2 | 3.2 |
| 1 −1 4 | 3.7651 | 23.61 | 2 | 34.5 | 0.0 | 84.9 | 7.1 |
| −1 1 5 | 3.5705 | 24.92 | 2 | 178.1 | 0.1 | 116.5 | 12.1 |
| 1 1 −4 | 3.5330 | 25.19 | 2 | 333.9 | 0.5 | 48.8 | 2.1 |
| 1 −1 5 | 3.4466 | 25.83 | 2 | 223.2 | 0.2 | 95.4 | 7.6 |
| 1 1 3 | 3.3675 | 26.45 | 2 | 404.8 | 0.6 | 156.0 | 19.4 |
| 1 1 −5 | 3.3227 | 26.81 | 2 | 373.4 | 0.5 | 154.5 | 18.5 |
| 0 0 8 | 3.2808 | 27.16 | 2 | 696.0 | 1.7 | 169.5 | 21.8 |
| −1 1 6 | 3.2645 | 27.30 | 2 | 469.9 | 0.8 | 98.7 | 7.3 |
| 1 −1 6 | 3.1509 | 28.30 | 2 | 676.8 | 1.5 | 130.4 | 11.9 |
| 2 0 −1 | 2.9995 | 29.76 | 2 | 209.3 | 0.1 | 119.7 | 9.1 |
| 0 2 −1 | 2.9988 | 29.77 | 2 | 182.5 | 0.1 | 99.8 | 6.3 |
| 0 2 0 | 2.9910 | 29.85 | 2 | 226.4 | 0.2 | 88.7 | 5.0 |
| −1 1 7 | 2.9863 | 29.90 | 2 | 622.1 | 1.1 | 123.4 | 9.6 |
| 2 0 −2 | 2.9838 | 29.92 | 2 | 206.9 | 0.1 | 77.2 | 3.8 |
| 2 0 0 | 2.9765 | 30.00 | 2 | 230.7 | 0.2 | 138.5 | 12.0 |
| 0 2 −2 | 2.9679 | 30.09 | 2 | 225.7 | 0.1 | 146.8 | 13.5 |
| 0 2 1 | 2.9455 | 30.32 | 2 | 241.3 | 0.2 | 90.9 | 5.1 |
| 2 0 −3 | 2.9310 | 30.47 | 2 | 305.9 | 0.3 | 84.6 | 4.4 |
| 1 1 5 | 2.9283 | 30.50 | 2 | 106.7 | 0.0 | 124.3 | 9.4 |
| 2 0 1 | 2.9173 | 30.62 | 2 | 452.1 | 0.6 | 56.8 | 1.9 |
| 0 0 9 | 2.9163 | 30.63 | 2 | 650.9 | 1.2 | 146.2 | 12.9 |
| 0 2 −3 | 2.9018 | 30.79 | 2 | 538.2 | 0.8 | 65.9 | 2.6 |
| 1 1 −7 | 2.8842 | 30.98 | 2 | 122.4 | 0.0 | 124.5 | 9.2 |
| 0 2 2 | 2.8671 | 31.17 | 2 | 667.3 | 1.2 | 74.6 | 3.2 |
| 2 0 −4 | 2.8469 | 31.40 | 2 | 710.8 | 1.3 | 96.9 | 5.4 |
| 2 0 2 | 2.8280 | 31.61 | 2 | 683.4 | 1.2 | 96.2 | 5.3 |
| 0 2 −4 | 2.8073 | 31.85 | 2 | 665.7 | 1.1 | 91.8 | 4.7 |
| 0 2 3 | 2.7636 | 32.37 | 2 | 443.9 | 0.5 | 104.9 | 6.0 |
| 2 0 −5 | 2.7392 | 32.67 | 2 | 354.2 | 0.3 | 77.5 | 3.2 |
| 1 1 6 | 2.7197 | 32.91 | 2 | 159.7 | 0.1 | 133.0 | 9.3 |
| 0 2 −5 | 2.6927 | 33.25 | 2 | 219.0 | 0.1 | 65.7 | 2.2 |
| 1 1 −8 | 2.6785 | 33.43 | 2 | 172.3 | 0.1 | 157.2 | 12.7 |
| 0 2 4 | 2.6432 | 33.89 | 2 | 470.8 | 0.5 | 84.2 | 3.5 |
| 2 0 −6 | 2.6165 | 34.24 | 2 | 557.1 | 0.7 | 119.8 | 7.0 |
| 2 0 4 | 2.5923 | 34.57 | 2 | 657.1 | 0.9 | 112.8 | 6.1 |
| 0 2 −6 | 2.5661 | 34.94 | 2 | 673.2 | 1.0 | 98.3 | 4.6 |
| 1 1 7 | 2.5265 | 35.50 | 2 | 335.2 | 0.2 | 143.0 | 9.4 |
| 0 2 5 | 2.5140 | 35.69 | 2 | 687.5 | 0.9 | 111.6 | 5.7 |
| 1 1 −9 | 2.4887 | 36.06 | 2 | 385.1 | 0.3 | 144.9 | 9.4 |
| 2 0 −7 | 2.4864 | 36.10 | 2 | 612.4 | 0.7 | 71.9 | 2.3 |
| 0 2 −7 | 2.4347 | 36.89 | 2 | 427.4 | 0.3 | 62.8 | 1.7 |
| 2 −2 0 | 2.3565 | 38.16 | 2 | 935.6 | 1.5 | 151.5 | 9.2 |
| 2 0 −8 | 2.3547 | 38.19 | 2 | 181.5 | 0.1 | 66.3 | 1.8 |
| −2 2 1 | 2.3545 | 38.19 | 2 | 925.1 | 1.5 | 355.9 | 50.8 |
| 1 1 8 | 2.3502 | 38.27 | 2 | 551.2 | 0.5 | 149.8 | 9.0 |
| 2 −2 1 | 2.3397 | 38.44 | 2 | 303.7 | 0.2 | 158.9 | 10.0 |
| 1 1 −10 | 2.3160 | 38.85 | 2 | 567.8 | 0.5 | 147.1 | 8.4 |
| 2 −2 2 | 2.3052 | 39.04 | 2 | 279.3 | 0.1 | 90.9 | 3.2 |
| 2 −2 3 | 2.2554 | 39.94 | 2 | 93.2 | 0.0 | 77.3 | 2.2 |
| 1 1 9 | 2.1909 | 41.17 | 2 | 345.2 | 0.2 | 95.9 | 3.2 |
| −2 2 5 | 2.1789 | 41.41 | 2 | 118.6 | 0.0 | 83.3 | 2.4 |
| 1 1 −11 | 2.1601 | 41.78 | 2 | 273.7 | 0.1 | 69.3 | 1.6 |
| 1 1 10 | 2.0476 | 44.20 | 2 | 277.6 | 0.1 | 82.7 | 2.1 |
| 1 1 −12 | 2.0199 | 44.84 | 2 | 345.0 | 0.1 | 96.9 | 2.8 |
| 0 0 13 | 2.0189 | 44.86 | 2 | 639.6 | 0.5 | 157.4 | 7.5 |
| 2 0 9 | 1.9647 | 46.17 | 2 | 344.5 | 0.1 | 117.1 | 3.9 |
| 2 −2 7 | 1.9640 | 46.18 | 2 | 289.1 | 0.1 | 90.1 | 2.3 |
| 3 −1 2 | 1.9545 | 46.42 | 2 | 363.4 | 0.1 | 119.1 | 4.0 |
| 1 −3 4 | 1.9474 | 46.60 | 2 | 363.9 | 0.1 | 122.8 | 4.3 |
| 2 2 −2 | 1.9440 | 46.69 | 2 | 1033.9 | 1.2 | 364.1 | 37.3 |
| 0 2 −11 | 1.9422 | 46.73 | 2 | 296.4 | 0.1 | 108.4 | 3.3 |
| 2 2 −1 | 1.9409 | 46.77 | 2 | 642.2 | 0.5 | 130.0 | 4.7 |
| 1 1 11 | 1.9188 | 47.34 | 2 | 582.4 | 0.4 | 175.6 | 8.5 |
| −1 3 4 | 1.9057 | 47.68 | 2 | 228.6 | 0.1 | 157.7 | 6.8 |
| 2 2 1 | 1.9039 | 47.73 | 2 | 257.3 | 0.1 | 91.4 | 2.3 |
| 0 2 10 | 1.8992 | 47.86 | 2 | 178.8 | 0.0 | 85.4 | 2.0 |
| −3 1 6 | 1.8958 | 47.95 | 2 | 200.0 | 0.0 | 155.5 | 6.5 |
| 1 1 −13 | 1.8939 | 48.00 | 2 | 565.6 | 0.3 | 186.1 | 9.3 |
| 2 2 −5 | 1.8916 | 48.06 | 2 | 152.2 | 0.0 | 83.1 | 1.8 |
| 2 −2 8 | 1.8826 | 48.31 | 2 | 676.6 | 0.5 | 175.5 | 8.2 |
| 2 0 −12 | 1.8772 | 48.45 | 2 | 174.2 | 0.0 | 80.0 | 1.7 |
| 2 2 2 | 1.8717 | 48.60 | 2 | 60.8 | 0.0 | 73.9 | 1.4 |
| 3 −1 4 | 1.8676 | 48.72 | 2 | 118.2 | 0.0 | 138.5 | 5.0 |
| −2 2 9 | 1.8655 | 48.78 | 2 | 674.5 | 0.5 | 184.1 | 8.9 |
| 1 −3 6 | 1.8575 | 49.00 | 2 | 118.7 | 0.0 | 137.7 | 4.9 |
| 1 −3 7 | 1.8041 | 50.55 | 2 | 95.1 | 0.0 | 90.6 | 2.0 |
| 1 1 12 | 1.8031 | 50.58 | 2 | 349.9 | 0.1 | 122.7 | 3.7 |
| 0 2 11 | 1.7967 | 50.77 | 2 | 325.2 | 0.1 | 113.7 | 3.2 |
| 1 1 −14 | 1.7807 | 51.26 | 2 | 292.8 | 0.1 | 104.9 | 2.6 |
| 2 0 −13 | 1.7764 | 51.40 | 2 | 331.5 | 0.1 | 118.6 | 3.4 |
| 0 0 15 | 1.7498 | 52.24 | 2 | 290.1 | 0.1 | 92.8 | 2.0 |
| 1 −3 8 | 1.7473 | 52.32 | 2 | 181.4 | 0.0 | 99.8 | 2.3 |
| −1 3 7 | 1.7471 | 52.32 | 2 | 207.5 | 0.0 | 167.4 | 6.5 |
| −3 1 9 | 1.7348 | 52.72 | 2 | 251.7 | 0.1 | 190.5 | 8.3 |
| −2 2 11 | 1.7072 | 53.64 | 2 | 215.5 | 0.0 | 101.2 | 2.3 |
| 3 −1 7 | 1.7004 | 53.87 | 2 | 405.4 | 0.1 | 198.6 | 8.8 |
| 1 −3 9 | 1.6884 | 54.29 | 2 | 447.0 | 0.2 | 195.7 | 8.4 |
| −1 3 8 | 1.6883 | 54.29 | 2 | 455.3 | 0.2 | 187.1 | 7.7 |
| 2 2 6 | 1.6837 | 54.45 | 2 | 508.0 | 0.2 | 138.5 | 4.2 |
| −3 1 10 | 1.6757 | 54.73 | 2 | 488.8 | 0.2 | 183.2 | 7.3 |
| 2 2 −10 | 1.6613 | 55.25 | 2 | 618.6 | 0.3 | 179.4 | 6.9 |
| 1 3 −8 | 1.6462 | 55.80 | 2 | 563.9 | 0.2 | 92.0 | 1.8 |
| 3 −1 8 | 1.6409 | 56.00 | 2 | 479.7 | 0.2 | 120.8 | 3.0 |
| 0 0 16 | 1.6404 | 56.01 | 2 | 177.1 | 0.0 | 87.9 | 1.6 |
| −2 2 12 | 1.6322 | 56.32 | 2 | 139.7 | 0.0 | 96.2 | 1.9 |
| 2 2 7 | 1.6291 | 56.44 | 2 | 598.5 | 0.3 | 166.5 | 5.7 |
| 1 −3 10 | 1.6289 | 56.45 | 2 | 461.5 | 0.2 | 101.1 | 2.1 |
| −1 3 9 | 1.6287 | 56.45 | 2 | 422.9 | 0.1 | 86.5 | 1.5 |
| 3 1 −9 | 1.6203 | 56.77 | 2 | 480.4 | 0.2 | 91.1 | 1.7 |
| 0 2 13 | 1.6148 | 56.98 | 2 | 315.7 | 0.1 | 104.9 | 2.2 |
| 2 2 −11 | 1.6063 | 57.31 | 2 | 474.6 | 0.2 | 124.0 | 3.1 |
| 2 0 −15 | 1.5975 | 57.66 | 2 | 303.7 | 0.1 | 98.3 | 1.9 |
| 2 0 13 | 1.5821 | 58.27 | 2 | 278.7 | 0.1 | 95.1 | 1.8 |
| 2 −2 12 | 1.5755 | 58.54 | 2 | 484.0 | 0.2 | 127.1 | 3.1 |
| 0 2 −15 | 1.5657 | 58.94 | 2 | 237.4 | 0.0 | 87.4 | 1.5 |
| 3 −1 10 | 1.5229 | 60.77 | 2 | 415.1 | 0.1 | 125.0 | 2.9 |
| 1 1 15 | 1.5197 | 60.91 | 2 | 145.0 | 0.0 | 110.7 | 2.2 |
| 1 −3 12 | 1.5112 | 61.29 | 2 | 452.3 | 0.1 | 167.1 | 5.1 |
| −1 3 11 | 1.5111 | 61.30 | 2 | 479.3 | 0.1 | 135.8 | 3.4 |
| 2 −2 13 | 1.5070 | 61.48 | 2 | 476.2 | 0.1 | 105.1 | 2.0 |
| 1 1 −17 | 1.5032 | 61.65 | 2 | 166.6 | 0.0 | 121.6 | 2.7 |
| 0 4 −1 | 1.4999 | 61.80 | 2 | 828.4 | 0.4 | 316.8 | 18.0 |
| 4 0 −2 | 1.4998 | 61.81 | 2 | 864.3 | 0.4 | 209.8 | 7.9 |
| 0 4 −2 | 1.4994 | 61.83 | 2 | 764.5 | 0.3 | 198.7 | 7.1 |
| −3 1 13 | 1.4990 | 61.84 | 2 | 501.5 | 0.1 | 149.0 | 4.0 |
| 4 0 −3 | 1.4982 | 61.88 | 2 | 678.3 | 0.3 | 286.5 | 14.7 |
| 4 0 −1 | 1.4964 | 61.96 | 2 | 345.2 | 0.1 | 152.1 | 4.1 |
| −3 3 6 | 1.4955 | 62.00 | 2 | 355.3 | 0.1 | 115.5 | 2.4 |
| 0 4 −3 | 1.4940 | 62.07 | 2 | 140.0 | 0.0 | 94.5 | 1.6 |
| −2 2 14 | 1.4931 | 62.11 | 2 | 378.7 | 0.1 | 97.0 | 1.7 |
| 0 4 2 | 1.4727 | 63.07 | 2 | 70.0 | 0.0 | 91.6 | 1.5 |
| 3 −1 11 | 1.4658 | 63.40 | 2 | 495.3 | 0.1 | 175.8 | 5.3 |
| 2 −4 0 | 1.4573 | 63.82 | 2 | 181.4 | 0.0 | 109.0 | 2.0 |
| −4 2 1 | 1.4567 | 63.85 | 2 | 190.4 | 0.0 | 108.7 | 2.0 |
| −4 2 2 | 1.4567 | 63.85 | 2 | 194.0 | 0.0 | 122.7 | 2.6 |
| 2 −4 1 | 1.4565 | 63.86 | 2 | 200.8 | 0.0 | 131.1 | 2.9 |
| 1 −3 13 | 1.4545 | 63.96 | 2 | 449.9 | 0.1 | 152.6 | 4.0 |
| −1 3 12 | 1.4543 | 63.97 | 2 | 455.4 | 0.1 | 201.6 | 6.9 |
| −3 1 14 | 1.4427 | 64.54 | 2 | 401.2 | 0.1 | 185.7 | 5.8 |
| 1 1 16 | 1.4425 | 64.55 | 2 | 298.5 | 0.0 | 153.8 | 4.0 |
| 1 1 −18 | 1.4274 | 65.32 | 2 | 323.7 | 0.1 | 141.5 | 3.3 |
| 1 3 −13 | 1.4167 | 65.88 | 2 | 152.3 | 0.0 | 113.5 | 2.1 |
| 2 2 11 | 1.4112 | 66.17 | 2 | 544.3 | 0.1 | 127.9 | 2.7 |
| −2 4 5 | 1.3982 | 66.86 | 2 | 574.7 | 0.2 | 106.8 | 1.8 |
| −4 2 7 | 1.3935 | 67.12 | 2 | 573.6 | 0.2 | 127.2 | 2.6 |
| 2 2 −15 | 1.3898 | 67.32 | 2 | 534.3 | 0.1 | 141.5 | 3.2 |
| 2 −2 15 | 1.3816 | 67.77 | 2 | 287.9 | 0.0 | 132.2 | 2.8 |
| 0 4 −9 | 1.3760 | 68.09 | 2 | 327.9 | 0.1 | 120.7 | 2.3 |
| −2 2 16 | 1.3693 | 68.47 | 2 | 262.7 | 0.0 | 149.4 | 3.5 |
| 4 0 6 | 1.3585 | 69.09 | 2 | 575.2 | 0.2 | 181.7 | 5.1 |
| 0 4 7 | 1.3525 | 69.44 | 2 | 592.4 | 0.2 | 171.9 | 4.5 |
| 0 4 −10 | 1.3463 | 69.80 | 2 | 590.7 | 0.2 | 171.3 | 4.4 |

### Limits

Texture, absorption, anomalous scattering and diffuse scattering are left out. The peaks' angles have no error bar, since the learned potential's relaxed structure is too far from DFT's for their lines to be compared. No thermal factors or expansion could be calculated for S21, since too many of its interpolated phonons in the learned potential are imaginary. The neutron pattern is the nuclei's alone, with no magnetic lines.

